# Simulated properties of KLuBr4, polymorph S8

The nominal charges in KLuBr4 are K +1, Lu +3 and Br -1. A structure search gave the polymorphs and their orderings their names. “The learned potential” is the interatomic potential of that search. These logs supplement a report on the compound, whose other calculations supply the inputs that aren't derived here.

S8, an ordered state, as relaxed in r²SCAN+rVV10 with no U, in fractional coordinates:
P-1; a 6.866, b 9.302, c 19.509, α 81.1, β 88.5, γ 76.3
K 2i 0.234 0.031 0.425
K 2i 0.417 0.831 0.792
K 2i 0.017 0.492 0.869
Lu 2i 0.773 0.752 0.372
Lu 2i 0.665 0.422 0.699
Lu 2i 0.784 0.905 0.966
Br 2i 0.778 0.679 0.694
Br 2i 0.590 0.756 0.493
Br 2i 0.147 0.637 0.427
Br 2i 0.032 0.258 0.757
Br 2i 0.210 0.959 0.632
Br 2i 0.695 0.473 0.368
Br 2i 0.945 0.863 0.842
Br 2i 0.576 0.137 0.708
Br 2i 0.505 0.460 0.824
Br 2i 0.414 0.052 0.907
Br 2i 0.707 0.634 0.985
Br 2i 0.863 0.191 0.960
K has 5 to 8 Br at 3.18–3.87 Å (uncounted ones from 3.84); Lu has 6 Br at 2.66–2.83 Å.
By those neighbours, the K polyhedra share corners, edges and faces with one another and form sheets; the Lu polyhedra share edges with one another and form chains. All the bonds between cations and anions together form a three-dimensional network.

A calculation below may use another cell or other axes, or relax the structure again.

## Thermal expansion and heat capacity of polymorph S8

The phonons here are calculated in the learned interatomic potential that was used for the structure search.

A harmonic crystal doesn't expand. A real one does because its frequencies change with strain, so that straining it can lower the phonons' free energy at the cost of some elastic energy. Two routes are taken. The first expands to first order about the static structure, which gives every direction. The second finds the least of the free energy over several volumes, which also gives the bulk modulus against temperature, but it keeps the static shape of the cell at each volume. Neither includes the change of frequency that the phonons' own amplitudes bring.

### Polymorph S8

The structure (P-1, 36 atoms) was taken from DFT and relaxed again in the learned potential, since phonons need a structure at rest in the forces that are used. Its volume went from 33.222 to 33.241 Å³ per atom, a change of 0.1%, and the furthest that an atom moved within the cell was 0.063 Å. The conventional cell is then a = 6.848, b = 9.310 and c = 19.553 Å, with α = 81.4°, β = 88.6° and γ = 76.1°.

The force constants come from moving each of the 36 atoms of the primitive cell by ±0.02 Å along three axes, in a supercell of 180 atoms whose shortest repeat is 18.2 Å. On a mesh of 12×10×4 wave vectors, which avoids Γ, the frequencies reach 6.16 THz and average 3.03 THz. As interpolated, the lowest is imaginary, at 0.19i THz, and the 0.14% of the modes that are imaginary or under 0.1 THz are left out of every sum.

The softest interpolated modes were calculated again in supercells that hold their wave vectors, which are given in the conventional cell's reciprocal axes.

| q | Atoms in the supercell | Lowest mode as interpolated (THz) | Calculated directly (THz) |
| --- | --- | --- | --- |
| (−1/3, 1/2, 1/6) | 216 | 0.20i | 0.37 |
| (1/2, 1/2, 1/2) | 72 | 0.08i | 0.38 |
| (3/8, 1/2, −1/4) | 288 | 0.21i | 0.38 |

The mesh's modes are spread as follows, per atom of the crystal. Each mode is divided among the elements by their shares of its kinetic energy.

| Frequency (THz) | All | K | Br | Lu |
| --- | --- | --- | --- | --- |
| 0.00 to 0.21 | 0.0097 | 0.0012 | 0.0059 | 0.0026 |
| 0.21 to 0.41 | 0.0324 | 0.0038 | 0.0198 | 0.0089 |
| 0.41 to 0.62 | 0.0708 | 0.0074 | 0.0438 | 0.0197 |
| 0.62 to 0.82 | 0.0934 | 0.0088 | 0.0583 | 0.0263 |
| 0.82 to 1.03 | 0.0898 | 0.0073 | 0.0563 | 0.0262 |
| 1.03 to 1.23 | 0.0919 | 0.0085 | 0.0640 | 0.0194 |
| 1.23 to 1.44 | 0.1271 | 0.0146 | 0.0967 | 0.0157 |
| 1.44 to 1.64 | 0.1766 | 0.0214 | 0.1265 | 0.0286 |
| 1.64 to 1.85 | 0.1775 | 0.0209 | 0.1287 | 0.0279 |
| 1.85 to 2.05 | 0.1566 | 0.0180 | 0.1147 | 0.0240 |
| 2.05 to 2.26 | 0.1218 | 0.0176 | 0.0848 | 0.0194 |
| 2.26 to 2.46 | 0.1343 | 0.0239 | 0.0889 | 0.0215 |
| 2.46 to 2.67 | 0.1392 | 0.0220 | 0.0938 | 0.0235 |
| 2.67 to 2.87 | 0.1331 | 0.0334 | 0.0823 | 0.0174 |
| 2.87 to 3.08 | 0.1199 | 0.0572 | 0.0560 | 0.0066 |
| 3.08 to 3.29 | 0.0819 | 0.0483 | 0.0298 | 0.0039 |
| 3.29 to 3.49 | 0.0189 | 0.0114 | 0.0067 | 0.0007 |
| 3.49 to 3.70 | 0.1168 | 0.0667 | 0.0472 | 0.0029 |
| 3.70 to 3.90 | 0.0971 | 0.0352 | 0.0586 | 0.0033 |
| 3.90 to 4.11 | 0.1877 | 0.0274 | 0.1548 | 0.0055 |
| 4.11 to 4.31 | 0.1470 | 0.0305 | 0.1103 | 0.0062 |
| 4.31 to 4.52 | 0.0069 | 0.0010 | 0.0056 | 0.0003 |
| 4.52 to 4.72 | 0.0400 | 0.0010 | 0.0339 | 0.0051 |
| 4.72 to 4.93 | 0.1185 | 0.0049 | 0.0936 | 0.0201 |
| 4.93 to 5.13 | 0.1193 | 0.0022 | 0.0896 | 0.0275 |
| 5.13 to 5.34 | 0.0765 | 0.0009 | 0.0537 | 0.0219 |
| 5.34 to 5.54 | 0.1058 | 0.0009 | 0.0675 | 0.0373 |
| 5.54 to 5.75 | 0.0675 | 0.0007 | 0.0428 | 0.0240 |
| 5.75 to 5.96 | 0.0940 | 0.0014 | 0.0579 | 0.0347 |
| 5.96 to 6.16 | 0.0450 | 0.0009 | 0.0260 | 0.0181 |

#### Heat capacity and entropy

With x = hν/kT, a mode adds k·x²eˣ/(eˣ − 1)² to the heat capacity, k[x/(eˣ − 1) − ln(1 − e⁻ˣ)] to the entropy, and hν/2 + kT ln(1 − e⁻ˣ) to the free energy. These are averaged over the mesh, and given per atom. The mean square frequency is 11.66 THz², which corresponds to a Debye temperature of (h/k)·√(5⟨ν²⟩/3) = 212 K.

| T (K) | Free energy (meV) | Energy (meV) | Entropy (k) | Cv (k) | Cv (J/(g K)) |
| --- | --- | --- | --- | --- | --- |
| 0 | 18.77 | 18.77 | 0.0000 | 0.0000 | 0.0000 |
| 30 | 18.19 | 19.78 | 0.6124 | 0.9613 | 0.0899 |
| 40 | 17.53 | 20.77 | 0.9403 | 1.3262 | 0.1240 |
| 50 | 16.57 | 22.05 | 1.2703 | 1.6332 | 0.1527 |
| 75 | 12.99 | 26.19 | 2.0427 | 2.1618 | 0.2021 |
| 100 | 7.85 | 31.19 | 2.7089 | 2.4553 | 0.2295 |
| 125 | 1.39 | 36.68 | 3.2765 | 2.6237 | 0.2453 |
| 150 | −6.21 | 42.45 | 3.7647 | 2.7264 | 0.2549 |
| 200 | −24.23 | 54.47 | 4.5663 | 2.8375 | 0.2652 |
| 250 | −45.33 | 66.83 | 5.2060 | 2.8924 | 0.2704 |
| 300 | −68.93 | 79.36 | 5.7363 | 2.9232 | 0.2732 |
| 350 | −94.65 | 92.00 | 6.1884 | 2.9421 | 0.2750 |
| 400 | −122.18 | 104.70 | 6.5822 | 2.9545 | 0.2762 |
| 450 | −151.30 | 117.45 | 6.9307 | 2.9631 | 0.2770 |
| 500 | −181.85 | 130.23 | 7.2432 | 2.9692 | 0.2776 |
| 600 | −246.67 | 155.86 | 7.7853 | 2.9773 | 0.2783 |
| 700 | −315.79 | 181.54 | 8.2447 | 2.9822 | 0.2788 |
| 800 | −388.59 | 207.25 | 8.6431 | 2.9854 | 0.2791 |
| 900 | −464.62 | 232.99 | 8.9949 | 2.9876 | 0.2793 |
| 1000 | −543.51 | 258.74 | 9.3097 | 2.9891 | 0.2794 |

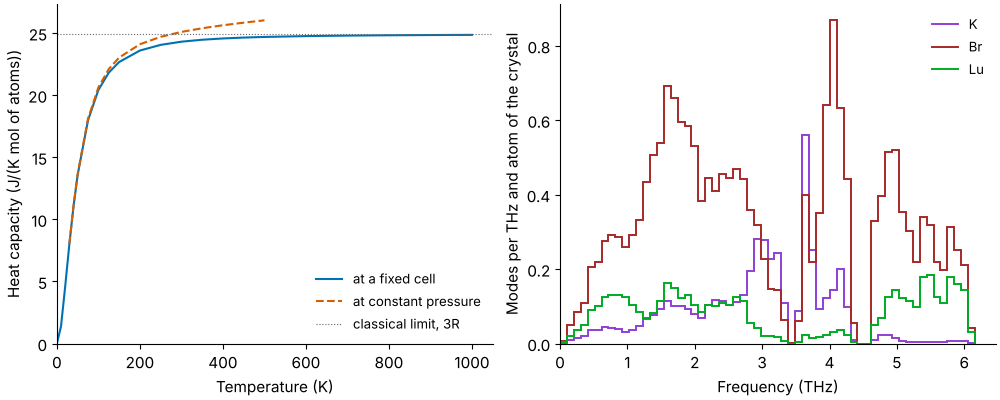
The lattice's heat capacity in S8 (left), and the density of the phonons from which it comes, divided among the elements by their shares of each mode's kinetic energy (right). The curve at constant pressure ends before the strain from warming passes 1.7% in the mean or 3% in one direction.

#### Stiffness

The cell was strained by ±0.6% in each of the six Voigt directions, with shears as engineering strains, and its atoms were relaxed each time. x, y and z are the Cartesian axes in which the conventional cell's unit vectors are a = (1.000, 0.000, 0.000), b = (0.240, 0.971, 0.000), c = (0.024, 0.147, 0.989). Stresses are in GPa, and positive in tension.

| Strain | xx | yy | zz | yz | xz | xy | Energy (meV/atom) | Largest shift (Å) |
| --- | --- | --- | --- | --- | --- | --- | --- | --- |
| +xx | 0.168 | 0.057 | 0.054 | 0.016 | −0.002 | −0.002 | 0.105 | 0.026 |
| −xx | −0.176 | −0.060 | −0.060 | −0.017 | 0.001 | 0.002 | 0.109 | 0.024 |
| +yy | 0.058 | 0.108 | 0.048 | 0.007 | 0.001 | 0.000 | 0.068 | 0.025 |
| −yy | −0.060 | −0.116 | −0.052 | −0.006 | −0.001 | −0.001 | 0.071 | 0.024 |
| +zz | 0.056 | 0.049 | 0.075 | 0.012 | 0.004 | −0.001 | 0.051 | 0.021 |
| −zz | −0.059 | −0.052 | −0.083 | −0.012 | −0.004 | 0.002 | 0.055 | 0.020 |
| +yz | 0.017 | 0.007 | 0.011 | 0.042 | 0.004 | −0.003 | 0.030 | 0.022 |
| −yz | −0.018 | −0.007 | −0.013 | −0.041 | −0.004 | 0.004 | 0.026 | 0.023 |
| +xz | −0.003 | 0.000 | 0.003 | 0.004 | 0.036 | 0.009 | 0.026 | 0.018 |
| −xz | 0.001 | −0.001 | −0.005 | −0.004 | −0.036 | −0.009 | 0.022 | 0.020 |
| +xy | −0.002 | 0.001 | −0.002 | −0.003 | 0.009 | 0.029 | 0.018 | 0.023 |
| −xy | 0.002 | 0.000 | 0.001 | 0.003 | −0.009 | −0.031 | 0.022 | 0.022 |

Each column of the stiffness is the difference between two such stresses over 0.012. So C₁₁ = (0.168 − (−0.176))/0.012 = 28.7 GPa. Making the matrix symmetric and giving it the relaxed structure's symmetry changes no entry by more than 0.1 GPa.

| C (GPa) | xx | yy | zz | yz | xz | xy |
| --- | --- | --- | --- | --- | --- | --- |
| xx | 28.7 | 9.8 | 9.6 | 2.8 | −0.3 | −0.3 |
| yy | 9.8 | 18.7 | 8.4 | 1.1 | 0.1 | 0.1 |
| zz | 9.6 | 8.4 | 13.2 | 2.0 | 0.7 | −0.3 |
| yz | 2.8 | 1.1 | 2.0 | 6.9 | 0.6 | −0.5 |
| xz | −0.3 | 0.1 | 0.7 | 0.6 | 6.0 | 1.5 |
| xy | −0.3 | 0.1 | −0.3 | −0.5 | 1.5 | 5.0 |

Its least eigenvalue is 3.6 GPa, so it resists every strain. Its inverse is the compliance S, and one over the sum of S's upper left nine entries is the static bulk modulus under even pressure, 10.9 GPa.

#### Grüneisen parameters

The force constants were calculated again in each of the twelve strained cells. A mode with eigenvector e and angular frequency ω then has γᵢ = −⟨e|∂D/∂εᵢ|e⟩/(2ω²) = −∂ln ω/∂εᵢ, where D is the dynamical matrix, and its volume parameter is the mean of γ along x, y and z. The optical modes at Γ are these. Modes within 0.005 THz share their mean. No separate long-range electric term is added to the phonons, so the splitting of longitudinal from transverse optical modes is missing at Γ and rough near it.

| Mode | THz | Mostly | γ xx | γ yy | γ zz | γ volume |
| --- | --- | --- | --- | --- | --- | --- |
| 4 | 0.47 | Br 61% | 2.75 | 1.98 | 6.15 | 3.62 |
| 5 | 0.49 | Br 60% | 2.17 | 2.06 | −1.73 | 0.84 |
| 6 | 0.56 | Br 61% | 1.98 | 0.99 | 2.95 | 1.97 |
| 7 | 0.65 | Br 56% | 2.08 | 3.26 | 5.21 | 3.52 |
| 8 | 0.74 | Br 67% | 3.60 | 2.01 | 1.78 | 2.46 |
| 9 | 0.86 | Br 64% | 0.35 | −0.33 | 2.32 | 0.78 |
| 10 | 0.91 | Br 62% | 3.00 | 1.65 | 3.83 | 2.82 |
| 11 | 1.02 | Br 65% | 0.89 | 1.16 | 3.14 | 1.73 |
| 12 | 1.04 | Br 76% | 0.45 | 1.04 | 1.61 | 1.03 |
| 13 | 1.16 | Br 78% | 0.65 | 1.65 | 2.21 | 1.50 |
| 14 | 1.22 | Br 71% | 1.57 | 0.92 | 1.18 | 1.22 |
| 15 | 1.28 | Br 86% | 1.67 | 1.73 | 1.85 | 1.75 |
| 16 | 1.30 | Br 83% | 2.80 | 2.47 | 2.01 | 2.43 |
| 17 | 1.34 | Br 82% | 1.87 | 0.84 | 1.43 | 1.38 |
| 18 | 1.38 | Br 82% | 1.38 | 0.65 | 0.72 | 0.92 |
| 19 | 1.40 | Br 81% | 2.51 | 1.00 | −0.16 | 1.12 |
| 20 | 1.52 | Br 79% | 1.27 | 1.45 | 0.77 | 1.16 |
| 21 | 1.55 | Br 67% | 1.16 | 1.15 | 0.67 | 1.00 |
| 22 | 1.57 | Br 75% | 0.74 | 1.14 | 0.60 | 0.83 |
| 23 | 1.59 | Br 72% | 1.09 | 0.76 | 0.36 | 0.74 |
| 24 | 1.62 | Br 65% | 1.33 | 1.01 | 0.44 | 0.92 |
| 25 | 1.65 | Br 69% | 1.25 | 0.80 | 0.83 | 0.96 |
| 26 | 1.70 | Br 62% | 0.86 | 0.75 | 0.88 | 0.83 |
| 27 | 1.71 | Br 77% | 1.91 | 0.96 | 1.24 | 1.37 |
| 28 | 1.73 | Br 70% | 1.45 | 0.85 | 0.27 | 0.86 |
| 29 | 1.74 | Br 71% | 1.08 | 1.53 | 0.55 | 1.05 |
| 30 | 1.82 | Br 69% | 1.70 | 0.77 | 0.91 | 1.12 |
| 31 | 1.84 | Br 71% | 1.16 | 0.84 | 1.16 | 1.05 |
| 32 | 1.87 | Br 77% | 1.88 | 0.91 | 0.68 | 1.16 |
| 33 | 1.90 | Br 63% | 0.68 | 0.37 | 0.59 | 0.55 |
| 34 | 1.94 | Br 65% | 1.27 | 0.99 | 0.93 | 1.06 |
| 35 | 1.98 | Br 77% | 1.01 | 1.64 | 1.37 | 1.34 |
| 36 | 2.02 | Br 77% | 1.72 | 0.69 | 0.93 | 1.11 |
| 37 | 2.06 | Br 65% | 1.24 | 0.79 | 1.01 | 1.01 |
| 38 | 2.13 | Br 81% | 1.19 | 0.79 | 0.87 | 0.95 |
| 39 | 2.15 | Br 73% | 0.99 | 0.69 | 0.91 | 0.86 |
| 40 | 2.18 | Br 76% | 1.34 | 1.09 | 1.08 | 1.17 |
| 41 | 2.25 | Br 66% | 0.48 | 0.57 | 0.88 | 0.64 |
| 42 | 2.26 | Br 69% | 0.42 | 0.64 | 0.76 | 0.60 |
| 43 | 2.33 | Br 60% | 1.19 | 0.99 | 1.12 | 1.10 |
| 44 | 2.36 | Br 52% | 0.61 | 0.56 | 0.46 | 0.54 |
| 45 | 2.41 | Br 70% | 0.94 | 0.89 | 0.77 | 0.87 |
| 46 | 2.45 | Br 46% | 1.59 | 1.10 | 1.33 | 1.34 |
| 47 | 2.50 | Br 72% | 0.68 | 0.82 | 0.68 | 0.72 |
| 48 | 2.51 | Br 70% | 1.10 | 0.97 | 0.73 | 0.93 |
| 49 | 2.56 | Br 79% | 0.95 | 0.78 | 0.88 | 0.87 |
| 50 | 2.60 | Br 63% | 0.80 | 0.68 | 0.83 | 0.77 |
| 51 | 2.61 | Br 72% | 0.37 | 0.71 | 1.00 | 0.69 |
| 52 | 2.67 | Br 68% | 0.56 | 0.90 | 0.94 | 0.80 |
| 53 | 2.69 | Br 46% | 0.78 | 0.65 | 0.83 | 0.75 |
| 54 | 2.77 | Br 52% | 0.81 | 0.53 | 0.67 | 0.67 |
| 55 | 2.79 | Br 52% | 1.35 | 1.14 | 1.45 | 1.31 |
| 56 | 2.83 | Br 68% | 0.55 | 0.81 | 1.19 | 0.85 |
| 57 | 2.85 | Br 50% | 0.94 | 1.35 | 1.00 | 1.10 |
| 58 | 2.94 | Br 59% | 0.66 | 1.71 | 0.89 | 1.09 |
| 59 | 2.94 | Br 48% | 0.66 | 1.71 | 0.89 | 1.09 |
| 60 | 2.97 | K 65% | 0.53 | 2.84 | 1.36 | 1.58 |
| 61 | 3.03 | K 65% | 0.21 | 2.44 | 0.43 | 1.03 |
| 62 | 3.06 | K 58% | 0.88 | 1.56 | 0.99 | 1.15 |
| 63 | 3.14 | K 63% | 0.60 | 2.55 | 0.65 | 1.27 |
| 64 | 3.20 | K 52% | 0.88 | 2.25 | 1.06 | 1.39 |
| 65 | 3.58 | K 59% | 1.57 | 1.05 | 1.28 | 1.30 |
| 66 | 3.62 | Br 51% | 1.13 | 1.03 | 1.05 | 1.07 |
| 67 | 3.65 | K 60% | 1.40 | 1.15 | 1.37 | 1.31 |
| 68 | 3.68 | K 53% | 1.38 | 0.88 | 0.90 | 1.05 |
| 69 | 3.69 | Br 56% | 1.11 | 0.67 | 1.00 | 0.93 |
| 70 | 3.74 | K 53% | 1.54 | 1.03 | 1.15 | 1.24 |
| 71 | 3.87 | Br 82% | 0.82 | 0.71 | 0.70 | 0.74 |
| 72 | 3.89 | Br 72% | 1.01 | 0.82 | 0.80 | 0.88 |
| 73 | 3.90 | Br 65% | 1.13 | 1.16 | 0.98 | 1.09 |
| 74 | 3.93 | Br 78% | 0.79 | 0.88 | 0.73 | 0.80 |
| 75 | 3.94 | Br 81% | 0.97 | 0.59 | 0.61 | 0.72 |
| 76 | 3.96 | Br 95% | 0.67 | 0.59 | 0.25 | 0.50 |
| 77 | 4.00 | Br 64% | 1.36 | 1.06 | 0.97 | 1.13 |
| 78 | 4.05 | Br 89% | 0.60 | 0.87 | 0.64 | 0.70 |
| 79 | 4.09 | Br 85% | 0.87 | 0.91 | 0.64 | 0.81 |
| 80 | 4.13 | Br 51% | 1.56 | 1.37 | 1.15 | 1.36 |
| 81 | 4.15 | Br 59% | 1.26 | 0.91 | 0.92 | 1.03 |
| 82 | 4.16 | Br 87% | 1.26 | 0.91 | 0.92 | 1.03 |
| 83 | 4.19 | Br 88% | 1.27 | 0.74 | 0.63 | 0.88 |
| 84 | 4.25 | Br 80% | 1.43 | 0.71 | 0.82 | 0.99 |
| 85 | 4.70 | Br 85% | 0.67 | 0.43 | 0.47 | 0.52 |
| 86 | 4.72 | Br 84% | 0.64 | 0.46 | 0.46 | 0.52 |
| 87 | 4.75 | Br 89% | 0.60 | 0.40 | 0.54 | 0.51 |
| 88 | 4.85 | Br 72% | 0.82 | 0.35 | 0.20 | 0.45 |
| 89 | 4.90 | Br 72% | 0.70 | 0.50 | 0.28 | 0.50 |
| 90 | 4.90 | Br 71% | 0.86 | 0.34 | 0.28 | 0.50 |
| 91 | 4.92 | Br 79% | 0.98 | 0.24 | 0.31 | 0.51 |
| 92 | 4.94 | Br 83% | 0.85 | 0.46 | 0.16 | 0.49 |
| 93 | 5.03 | Br 83% | 0.83 | 0.53 | 0.21 | 0.52 |
| 94 | 5.12 | Br 71% | 0.92 | 0.43 | 0.14 | 0.50 |
| 95 | 5.18 | Br 71% | 0.78 | 0.52 | 0.24 | 0.51 |
| 96 | 5.27 | Br 70% | 1.13 | 0.26 | 0.33 | 0.58 |
| 97 | 5.36 | Br 60% | 0.77 | 0.31 | 0.17 | 0.41 |
| 98 | 5.36 | Br 68% | 0.77 | 0.31 | 0.17 | 0.41 |
| 99 | 5.44 | Br 62% | 0.83 | 0.43 | 0.27 | 0.51 |
| 100 | 5.45 | Br 73% | 0.36 | 0.42 | 0.34 | 0.37 |
| 101 | 5.51 | Br 61% | 0.78 | 0.37 | 0.20 | 0.45 |
| 102 | 5.55 | Br 64% | 0.47 | 0.60 | 0.26 | 0.44 |
| 103 | 5.56 | Br 65% | 0.49 | 0.51 | 0.20 | 0.40 |
| 104 | 5.68 | Br 69% | 0.35 | 0.42 | 0.22 | 0.33 |
| 105 | 5.71 | Br 67% | 0.44 | 0.40 | 0.33 | 0.39 |
| 106 | 5.78 | Br 69% | 0.34 | 0.34 | 0.22 | 0.30 |
| 107 | 6.04 | Br 55% | 0.60 | 0.37 | 0.41 | 0.46 |
| 108 | 6.06 | Br 55% | 0.60 | 0.41 | 0.40 | 0.47 |

Over the whole mesh, with the branches numbered by frequency at each wave vector:

| Branch | Range (THz) | Mean γ | Its standard deviation | Heat capacity at 300 K (k) | Mostly |
| --- | --- | --- | --- | --- | --- |
| 1 | 0.19i to 0.46 | 2.63 | 8.05 | 0.850 | Br 61% |
| 2 | 0.10 to 0.57 | 2.72 | 1.80 | 1.000 | Br 62% |
| 3 | 0.20 to 0.63 | 2.19 | 1.05 | 0.999 | Br 62% |
| 4 | 0.30 to 0.69 | 1.74 | 0.77 | 0.999 | Br 62% |
| 5 | 0.39 to 0.76 | 1.68 | 0.63 | 0.999 | Br 62% |
| 6 | 0.54 to 0.81 | 1.80 | 0.61 | 0.999 | Br 62% |
| 7 | 0.60 to 0.89 | 1.92 | 0.62 | 0.999 | Br 63% |
| 8 | 0.65 to 0.94 | 1.90 | 0.47 | 0.999 | Br 62% |
| 9 | 0.74 to 0.99 | 1.79 | 0.39 | 0.998 | Br 63% |
| 10 | 0.84 to 1.07 | 1.75 | 0.47 | 0.998 | Br 62% |
| 11 | 0.89 to 1.15 | 1.56 | 0.35 | 0.998 | Br 63% |
| 12 | 0.92 to 1.19 | 1.68 | 0.36 | 0.998 | Br 64% |
| 13 | 1.04 to 1.21 | 1.74 | 0.35 | 0.997 | Br 72% |
| 14 | 1.13 to 1.26 | 1.64 | 0.36 | 0.997 | Br 74% |
| 15 | 1.19 to 1.34 | 1.65 | 0.31 | 0.997 | Br 75% |
| 16 | 1.23 to 1.36 | 1.44 | 0.31 | 0.996 | Br 77% |
| 17 | 1.28 to 1.40 | 1.27 | 0.29 | 0.996 | Br 78% |
| 18 | 1.34 to 1.45 | 1.25 | 0.27 | 0.996 | Br 75% |
| 19 | 1.38 to 1.51 | 1.18 | 0.25 | 0.996 | Br 74% |
| 20 | 1.42 to 1.53 | 1.15 | 0.23 | 0.995 | Br 74% |
| 21 | 1.46 to 1.57 | 1.08 | 0.19 | 0.995 | Br 70% |
| 22 | 1.48 to 1.59 | 1.05 | 0.21 | 0.995 | Br 70% |
| 23 | 1.51 to 1.63 | 1.01 | 0.18 | 0.995 | Br 70% |
| 24 | 1.54 to 1.65 | 1.04 | 0.17 | 0.995 | Br 71% |
| 25 | 1.56 to 1.69 | 1.04 | 0.20 | 0.994 | Br 72% |
| 26 | 1.60 to 1.71 | 1.05 | 0.19 | 0.994 | Br 72% |
| 27 | 1.64 to 1.75 | 1.07 | 0.17 | 0.994 | Br 72% |
| 28 | 1.67 to 1.79 | 1.11 | 0.19 | 0.994 | Br 73% |
| 29 | 1.70 to 1.80 | 1.14 | 0.16 | 0.993 | Br 72% |
| 30 | 1.73 to 1.84 | 1.12 | 0.17 | 0.993 | Br 73% |
| 31 | 1.78 to 1.89 | 1.08 | 0.21 | 0.993 | Br 72% |
| 32 | 1.81 to 1.94 | 1.01 | 0.19 | 0.993 | Br 72% |
| 33 | 1.83 to 1.95 | 1.00 | 0.18 | 0.992 | Br 73% |
| 34 | 1.86 to 2.00 | 1.05 | 0.18 | 0.992 | Br 74% |
| 35 | 1.89 to 2.04 | 1.04 | 0.14 | 0.992 | Br 76% |
| 36 | 1.93 to 2.09 | 1.05 | 0.15 | 0.992 | Br 75% |
| 37 | 1.96 to 2.14 | 1.01 | 0.15 | 0.991 | Br 73% |
| 38 | 1.97 to 2.17 | 0.91 | 0.14 | 0.991 | Br 72% |
| 39 | 2.02 to 2.23 | 0.89 | 0.13 | 0.990 | Br 68% |
| 40 | 2.06 to 2.25 | 0.88 | 0.14 | 0.990 | Br 69% |
| 41 | 2.11 to 2.29 | 0.88 | 0.15 | 0.990 | Br 67% |
| 42 | 2.19 to 2.32 | 0.85 | 0.13 | 0.989 | Br 66% |
| 43 | 2.22 to 2.35 | 0.87 | 0.13 | 0.989 | Br 67% |
| 44 | 2.26 to 2.39 | 0.86 | 0.13 | 0.988 | Br 67% |
| 45 | 2.35 to 2.43 | 0.83 | 0.10 | 0.988 | Br 68% |
| 46 | 2.38 to 2.50 | 0.86 | 0.13 | 0.987 | Br 67% |
| 47 | 2.40 to 2.54 | 0.80 | 0.10 | 0.987 | Br 68% |
| 48 | 2.45 to 2.58 | 0.83 | 0.14 | 0.987 | Br 69% |
| 49 | 2.49 to 2.63 | 0.81 | 0.16 | 0.986 | Br 67% |
| 50 | 2.55 to 2.66 | 0.80 | 0.18 | 0.986 | Br 67% |
| 51 | 2.59 to 2.68 | 0.80 | 0.14 | 0.985 | Br 67% |
| 52 | 2.64 to 2.75 | 0.80 | 0.14 | 0.985 | Br 63% |
| 53 | 2.66 to 2.78 | 0.79 | 0.13 | 0.984 | Br 64% |
| 54 | 2.69 to 2.82 | 0.87 | 0.15 | 0.984 | Br 64% |
| 55 | 2.73 to 2.85 | 1.06 | 0.26 | 0.983 | Br 63% |
| 56 | 2.80 to 2.88 | 1.21 | 0.21 | 0.983 | Br 55% |
| 57 | 2.84 to 2.94 | 1.19 | 0.21 | 0.982 | Br 48% |
| 58 | 2.90 to 2.99 | 1.08 | 0.19 | 0.982 | Br 53% |
| 59 | 2.95 to 3.01 | 1.07 | 0.15 | 0.981 | K 49% |
| 60 | 2.97 to 3.11 | 1.10 | 0.19 | 0.981 | K 51% |
| 61 | 3.03 to 3.21 | 1.13 | 0.18 | 0.980 | K 57% |
| 62 | 3.04 to 3.27 | 1.33 | 0.22 | 0.979 | K 60% |
| 63 | 3.12 to 3.34 | 1.28 | 0.17 | 0.978 | K 61% |
| 64 | 3.17 to 3.39 | 1.31 | 0.21 | 0.977 | K 60% |
| 65 | 3.57 to 3.62 | 1.29 | 0.07 | 0.973 | K 59% |
| 66 | 3.60 to 3.65 | 1.24 | 0.09 | 0.972 | K 57% |
| 67 | 3.62 to 3.67 | 1.24 | 0.12 | 0.972 | K 56% |
| 68 | 3.64 to 3.70 | 1.23 | 0.13 | 0.972 | K 57% |
| 69 | 3.68 to 3.73 | 1.16 | 0.16 | 0.971 | K 53% |
| 70 | 3.70 to 3.78 | 1.18 | 0.08 | 0.971 | K 52% |
| 71 | 3.84 to 3.89 | 0.90 | 0.10 | 0.969 | Br 74% |
| 72 | 3.87 to 3.93 | 0.74 | 0.11 | 0.968 | Br 80% |
| 73 | 3.90 to 4.01 | 0.75 | 0.11 | 0.967 | Br 82% |
| 74 | 3.91 to 4.02 | 0.69 | 0.13 | 0.967 | Br 86% |
| 75 | 3.93 to 4.04 | 0.76 | 0.16 | 0.967 | Br 83% |
| 76 | 3.96 to 4.07 | 0.74 | 0.10 | 0.966 | Br 83% |
| 77 | 4.00 to 4.12 | 0.80 | 0.13 | 0.966 | Br 82% |
| 78 | 4.03 to 4.14 | 0.81 | 0.13 | 0.965 | Br 82% |
| 79 | 4.05 to 4.18 | 0.87 | 0.15 | 0.965 | Br 76% |
| 80 | 4.09 to 4.20 | 0.98 | 0.24 | 0.964 | Br 71% |
| 81 | 4.13 to 4.25 | 1.00 | 0.25 | 0.964 | Br 71% |
| 82 | 4.14 to 4.29 | 0.90 | 0.15 | 0.963 | Br 77% |
| 83 | 4.17 to 4.32 | 0.86 | 0.07 | 0.962 | Br 81% |
| 84 | 4.24 to 4.35 | 0.96 | 0.09 | 0.962 | Br 77% |
| 85 | 4.68 to 4.74 | 0.50 | 0.03 | 0.954 | Br 83% |
| 86 | 4.70 to 4.78 | 0.50 | 0.03 | 0.954 | Br 83% |
| 87 | 4.73 to 4.83 | 0.49 | 0.03 | 0.953 | Br 82% |
| 88 | 4.79 to 4.88 | 0.47 | 0.02 | 0.951 | Br 79% |
| 89 | 4.82 to 4.94 | 0.48 | 0.04 | 0.951 | Br 79% |
| 90 | 4.85 to 4.97 | 0.50 | 0.04 | 0.950 | Br 75% |
| 91 | 4.92 to 5.01 | 0.49 | 0.03 | 0.949 | Br 76% |
| 92 | 4.94 to 5.05 | 0.49 | 0.03 | 0.948 | Br 77% |
| 93 | 5.00 to 5.11 | 0.51 | 0.02 | 0.947 | Br 74% |
| 94 | 5.09 to 5.13 | 0.52 | 0.02 | 0.946 | Br 74% |
| 95 | 5.13 to 5.22 | 0.50 | 0.03 | 0.945 | Br 71% |
| 96 | 5.16 to 5.29 | 0.52 | 0.04 | 0.944 | Br 72% |
| 97 | 5.26 to 5.43 | 0.44 | 0.04 | 0.941 | Br 67% |
| 98 | 5.29 to 5.46 | 0.44 | 0.04 | 0.941 | Br 65% |
| 99 | 5.35 to 5.48 | 0.44 | 0.03 | 0.939 | Br 63% |
| 100 | 5.39 to 5.53 | 0.43 | 0.04 | 0.938 | Br 63% |
| 101 | 5.47 to 5.61 | 0.42 | 0.04 | 0.937 | Br 63% |
| 102 | 5.53 to 5.77 | 0.42 | 0.05 | 0.935 | Br 63% |
| 103 | 5.56 to 5.84 | 0.38 | 0.05 | 0.933 | Br 64% |
| 104 | 5.68 to 5.90 | 0.40 | 0.04 | 0.932 | Br 63% |
| 105 | 5.71 to 5.97 | 0.41 | 0.03 | 0.930 | Br 62% |
| 106 | 5.77 to 6.01 | 0.39 | 0.05 | 0.929 | Br 61% |
| 107 | 5.83 to 6.06 | 0.43 | 0.06 | 0.928 | Br 59% |
| 108 | 5.90 to 6.16 | 0.44 | 0.04 | 0.926 | Br 57% |

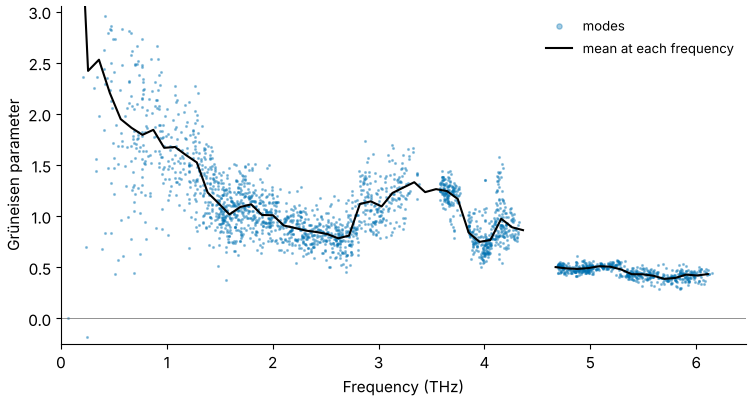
The volume Grüneisen parameters of 2,500 modes of S8 picked at random from the mesh, of which 22 lie outside the plot. A positive one softens as the crystal swells. Modes with a negative one hold 0.3% of the heat capacity at 300 K.

#### Expansion to first order

Warming at a fixed cell builds up a thermal pressure, positive in compression, whose slope with temperature is Σ c·γᵢ/V over the modes, where c is a mode's heat capacity. Letting the cell yield turns that into α = S·Σ c·γ/V. At 300 K, Cv = 2.9232 k per atom and V = 33.241 Å³ per atom, so Cv/V = 1.2141 MPa/K.

| Direction | γ, weighted by heat capacity | Thermal pressure's slope (MPa/K) | α (10⁻⁶/K) |
| --- | --- | --- | --- |
| xx | 1.139 | 1.383 | 21.54 |
| yy | 1.002 | 1.217 | 31.38 |
| zz | 0.907 | 1.102 | 53.27 |
| yz | 0.025 | 0.031 | −21.84 |
| xz | −0.131 | −0.159 | −32.06 |
| xy | −0.019 | −0.023 | 6.42 |

The first three add up to a volume coefficient of 106.2×10⁻⁶/K, and the shears are engineering strains. The tensor's principal values are 14.7, 27.6, 63.9×10⁻⁶/K. Zero-point motion alone swells the static cell by 0.59% in volume. The heat capacity at constant pressure adds T·V·α·C·α, which is 0.0946 k per atom at 300 K.

| T (K) | γ = αBV/Cv | α along a (10⁻⁶/K) | along b | along c | α volume | Volume over the static one (%) | Cp (J/(K mol of atoms)) |
| --- | --- | --- | --- | --- | --- | --- | --- |
| 30 | 1.380 | 8.92 | 11.26 | 26.64 | 50.35 | 0.664 | 8.012 |
| 40 | 1.251 | 11.37 | 15.60 | 32.12 | 63.00 | 0.721 | 11.065 |
| 50 | 1.172 | 13.30 | 19.14 | 36.18 | 72.67 | 0.789 | 13.642 |
| 75 | 1.067 | 16.62 | 24.86 | 42.12 | 87.57 | 0.992 | 18.108 |
| 100 | 1.020 | 18.49 | 27.82 | 44.94 | 95.08 | 1.221 | 20.624 |
| 125 | 0.996 | 19.58 | 29.47 | 46.42 | 99.19 | 1.464 | 22.101 |
| 150 | 0.982 | 20.25 | 30.45 | 47.28 | 101.63 | 1.716 | 23.028 |
| 200 | 0.968 | 20.97 | 31.50 | 48.18 | 104.22 | 2.231 | 24.098 |
| 250 | 0.961 | 21.33 | 32.01 | 48.61 | 105.48 | 2.756 | 24.695 |
| 300 | 0.957 | 21.53 | 32.30 | 48.85 | 106.19 | 3.285 | 25.091 |
| 350 | 0.955 | 21.65 | 32.47 | 49.00 | 106.62 | 3.817 | 25.387 |
| 400 | 0.953 | 21.73 | 32.59 | 49.09 | 106.90 | 4.351 | 25.628 |
| 450 | 0.952 | 21.79 | 32.67 | 49.16 | 107.09 | 4.886 | 25.836 |
| 500 | 0.951 | 21.83 | 32.72 | 49.21 | 107.23 | 5.422 | 26.024 |

Under 30 K the mesh is too coarse for the few modes that count. By 600 K the strain from warming has passed 1.7% in the mean or 3% in one direction, and a theory of first order gives no value.

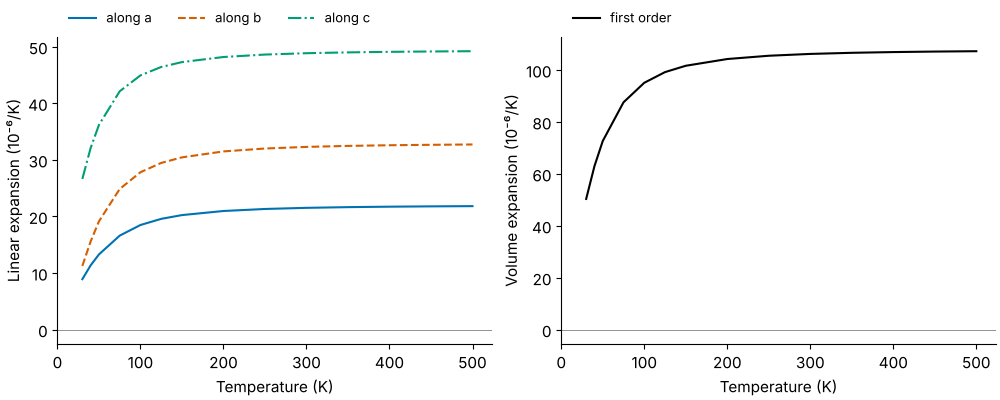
The coefficients of thermal expansion of S8, along the conventional cell's axes to first order (left) and of its volume (right). The first-order curves end before the strain from warming passes 1.7% in the mean or 3% in one direction.

#### The quasi-harmonic approximation over volume

At each of these volumes the cell's shape and the atoms were relaxed in the static potential, and the phonons were calculated again. Energies are in meV per atom, the static one being measured from the static minimum.

| Change (%) | Volume (Å³/atom) | Static energy | Static pressure (GPa) | Lowest mode (THz) | Mean (THz) | Phonons' free energy at 0 K | 300 K | 600 K | 900 K | In the fit |
| --- | --- | --- | --- | --- | --- | --- | --- | --- | --- | --- |
| −3.5 | 32.078 | 1.60 | 0.469 | 0.13i | 3.119 | 19.35 | −65.89 | −240.76 | −455.87 | no |
| −2.0 | 32.576 | 0.49 | 0.246 | 0.15i | 3.077 | 19.09 | −67.31 | −243.58 | −460.08 | no |
| −1.0 | 32.909 | 0.12 | 0.116 | 0.16i | 3.050 | 18.92 | −68.15 | −245.18 | −462.43 | no |
| 0.0 | 33.241 | 0.00 | 0.000 | 0.19i | 3.026 | 18.77 | −68.93 | −246.67 | −464.61 | no |
| 1.0 | 33.574 | 0.11 | −0.104 | 0.18i | 3.007 | 18.65 | −69.51 | −247.80 | −466.31 | no |
| 2.0 | 33.906 | 0.42 | −0.196 | 0.25i | 2.985 | 18.52 | −70.19 | −249.06 | −468.11 | no |
| 3.5 | 34.405 | 1.21 | −0.304 | 0.26i | 2.959 | 18.36 | −71.04 | −250.67 | −470.45 | no |
| 5.0 | 34.903 | 2.28 | −0.367 | 0.31i | 2.939 | 18.24 | −71.49 | −251.34 | −471.27 | no |
| 7.0 | 35.568 | 3.82 | −0.378 | 0.31i | 2.934 | 18.20 | −71.90 | −252.20 | −472.59 | no |
| 9.5 | 36.399 | 5.75 | −0.324 | 0.32i | 2.933 | 18.20 | −72.03 | −252.40 | −472.85 | no |

Modes that are imaginary or under 0.1 THz are left out of the sums, and take their entropy with them. So the fit uses the longest run of volumes round the static one in which a real lowest mode keeps a third of its frequency, the share that is left out changes by under 0.05%, the cell relaxed, and the results lie on smooth curves.

Fewer than five volumes remain, or the least free energy lies outside them even at 0 K, so this route gives no value.

#### Error bars

The first-order calculation was repeated with a supercell of 144 atoms, a mesh of 8×6×4 and strains of ±1.0%. Its lowest mode is 0.17i THz. At 300 K the two runs give the following.

| Run | α along a (10⁻⁶/K) | along b | along c | α volume | γ = αBV/Cv | Static B (GPa) | Cp (J/(K mol of atoms)) | Entropy (J/(K mol of atoms)) |
| --- | --- | --- | --- | --- | --- | --- | --- | --- |
| Main | 21.53 | 32.30 | 48.85 | 106.19 | 0.96 | 10.94 | 25.09 | 47.69 |
| Repeated | 7.92 | 33.70 | 75.50 | 116.01 | 1.06 | 11.04 | 25.27 | 47.68 |

| Value | Source | Arithmetic | Change |
| --- | --- | --- | --- |
| Volume expansion, first order (10⁻⁶/K) | supercell, mesh and strain | 116.01 − 106.19 | 9.82 |
| Grüneisen parameter, αBV/Cv | supercell, mesh and strain | 1.06 − 0.96 | 0.10 |
| Cp (J/(K mol of atoms)) | supercell, mesh and strain | 25.27 − 25.09 | 0.18 |
| Cp (J/(K mol of atoms)) | the expansion's bar | 2 × 9.82/106.19 × 0.79, which is Cp − Cv | 0.15 |
| Vibrational entropy (J/(K mol of atoms)) | supercell, mesh and strain | 47.68 − 47.69 | −0.01 |
| Static bulk modulus (GPa) | supercell, mesh and strain | 11.04 − 10.94 | 0.10 |

A value's bar is the root of the sum of the squares of its changes, and at least one in the last place that is printed.

### The polymorph's values

| At 300 K | Value | Error bar | The bar covers |
| --- | --- | --- | --- |
| Volume expansion, first order (10⁻⁶/K) | 106.2 | ±9.8 | supercell, mesh and strain |
| Grüneisen parameter, αBV/Cv | 0.96 | ±0.10 | supercell, mesh and strain |
| Cp (J/(K mol of atoms)) | 25.09 | ±0.23 | supercell, mesh and strain; the expansion's bar |
| Vibrational entropy (J/(K mol of atoms)) | 47.69 | ±0.01 | supercell, mesh and strain |
| Static bulk modulus (GPa) | 10.9 | ±0.1 | supercell, mesh and strain |
| Cp (J/(g K)) | 0.282 | ±0.003 | supercell, mesh and strain; the expansion's bar |
| Debye temperature of the hot limit, from the mean square frequency (K) | 212 | not calculated | nothing |

The linear expansion of S8 at 300 K, to first order and in 10⁻⁶/K, is:

| Run | Along a | Along b | Along c | Least principal value | Middle | Greatest |
| --- | --- | --- | --- | --- | --- | --- |
| Main | 21.5 | 32.3 | 48.9 | 14.7 | 27.6 | 63.9 |
| Repeated with other settings | 7.9 | 33.7 | 75.5 | −4.6 | 30.1 | 90.5 |

As a test, six supercells were drawn from the harmonic phonons' own distribution of displacements, with zero-point motion. This is the rms force that the harmonic constants miss in them, as a share of the whole, at the first of 100, 300 and 600 K where it passes 40%. A large share need not shift an element's mean frequency much.

| T (K) | All atoms of S8 | K | Br | Lu |
| --- | --- | --- | --- | --- |
| 300 | 32% | 52% | 31% | 26% |
| 600 | 56% | 79% | 54% | 39% |

No bar covers anharmonicity beyond the quasi-harmonic level or the functional's error. The two runs' linear values differ by over half of their range, so the anisotropy isn't resolved. For S8 the route over volume gave too little to compare with, so the expansion's bar lacks the two theories' difference, which may be its largest part. With the force constants interpolated between the supercell's own wave vectors, S8 has imaginary modes down to 0.21i THz, which are left out of any sum that meets them. At q = (3/8, 1/2, −1/4) in the conventional cell's reciprocal axes, interpolation gives 0.21i THz, and a supercell that holds that wave vector gives 0.38 THz. So that mode is an artefact of the interpolation. In S8 56% of the rms force at 600 K isn't harmonic, so its values at that temperature and above are rough. For K in S8 52% of the rms force isn't harmonic at 300 K, so that element's motion is rough from there. No separate long-range electric term is added to the phonons, so the splitting of longitudinal from transverse optical modes is missing at Γ and rough near it. Values above room temperature assume that the phase survives.

## Inelastic neutron scattering of polymorph S8

The phonons here are calculated in the learned interatomic potential that was used for the structure search.

A neutron that creates a phonon loses that phonon's energy, so the scattering at each momentum transfer Q maps the spectrum. For one mode of angular frequency ω and eigenvector e, the strength is |Σ b·exp(−Q·U·Q/2)·(Q·e)/√m|²·(n + 1)·ħ/(2ω). Σ runs over the primitive cell's N atoms, b is the natural element's coherent scattering length in pymatgen's table, U the atom's mean square displacement, m its mass and n the mode's occupation. The dynamical matrix is taken at Q with the atoms' positions in its phases, so e already holds the phase factor through which the atoms interfere. S(Q, E) is the sum of the strengths in an energy bin, averaged over the directions of Q, and divided by N and by the bin's width. Modes under 0.1 THz are left out.

### Polymorph S8

The phonons are the learned potential's, from a supercell of 180 atoms. In each of 40 shells of Q, 0.25 1/Å thick, 100 vectors were drawn at random. The table gives S(Q, E) in thousandths of fm² per meV and atom, averaged over ranges of Q in 1/Å. Empty rows are skipped. Below the optical modes the scattering comes from few of the vectors, and is the least sure. Warming fills the low modes, but its thermal factor also weakens every one-phonon line, so the warm spectrum can lie under the cold one at high energies.

| Energy (meV) | 20 K, Q 0 to 2 | 20 K, Q 2 to 4 | 20 K, Q 4 to 6 | 20 K, Q 6 to 8 | 20 K, Q 8 to 10 | 300 K, Q 2 to 10 |
| --- | --- | --- | --- | --- | --- | --- |
| 0.0 to 0.7 | 10.2 | 130.9 | 404.4 | 438.1 | 1294.3 | 1314.5 |
| 0.7 to 1.3 | 20.0 | 188.2 | 503.7 | 953.4 | 1130.6 | 1499.3 |
| 1.3 to 2.0 | 16.8 | 185.0 | 385.7 | 747.3 | 1137.3 | 1102.9 |
| 2.0 to 2.6 | 15.5 | 178.3 | 387.3 | 625.6 | 993.3 | 905.7 |
| 2.6 to 3.3 | 14.6 | 144.9 | 348.9 | 582.1 | 839.9 | 705.5 |
| 3.3 to 4.0 | 12.7 | 105.1 | 234.9 | 429.4 | 659.1 | 437.8 |
| 4.0 to 4.6 | 7.8 | 79.6 | 197.1 | 344.5 | 466.0 | 302.7 |
| 4.6 to 5.3 | 8.2 | 80.2 | 187.3 | 309.0 | 460.7 | 247.6 |
| 5.3 to 6.0 | 10.2 | 94.5 | 242.8 | 396.2 | 566.2 | 276.3 |
| 6.0 to 6.6 | 11.9 | 110.1 | 250.5 | 456.7 | 622.1 | 293.2 |
| 6.6 to 7.3 | 11.0 | 97.0 | 244.6 | 439.5 | 582.4 | 259.3 |
| 7.3 to 7.9 | 10.3 | 86.7 | 218.9 | 362.3 | 525.2 | 210.5 |
| 7.9 to 8.6 | 7.4 | 63.5 | 157.3 | 270.3 | 389.4 | 144.1 |
| 8.6 to 9.3 | 6.1 | 50.1 | 128.0 | 216.4 | 301.1 | 107.0 |
| 9.3 to 9.9 | 6.4 | 49.8 | 128.0 | 214.3 | 301.1 | 102.4 |
| 9.9 to 10.6 | 5.7 | 45.7 | 122.8 | 197.6 | 270.0 | 90.5 |
| 10.6 to 11.3 | 5.4 | 45.5 | 118.3 | 207.9 | 271.9 | 86.0 |
| 11.3 to 11.9 | 5.7 | 40.2 | 104.0 | 171.6 | 231.3 | 64.0 |
| 11.9 to 12.6 | 5.6 | 34.4 | 84.2 | 145.4 | 182.6 | 44.9 |
| 12.6 to 13.2 | 3.3 | 19.7 | 52.3 | 80.3 | 108.4 | 24.8 |
| 13.2 to 13.9 | 2.1 | 13.1 | 31.7 | 57.9 | 75.0 | 15.9 |
| 13.9 to 14.6 | 0.1 | 0.8 | 3.0 | 3.1 | 4.8 | 1.2 |
| 14.6 to 15.2 | 5.6 | 29.1 | 73.8 | 121.3 | 164.1 | 40.5 |
| 15.2 to 15.9 | 2.8 | 16.2 | 40.9 | 63.0 | 95.5 | 22.5 |
| 15.9 to 16.6 | 6.2 | 37.9 | 100.2 | 175.6 | 252.3 | 66.5 |
| 16.6 to 17.2 | 7.9 | 46.6 | 122.5 | 212.1 | 297.8 | 80.7 |
| 17.2 to 17.9 | 4.2 | 29.2 | 70.8 | 129.9 | 172.0 | 47.5 |
| 17.9 to 18.5 | 0.2 | 0.8 | 2.4 | 5.0 | 9.8 | 1.8 |
| 19.2 to 19.9 | 4.2 | 20.2 | 55.0 | 93.9 | 156.1 | 38.0 |
| 19.9 to 20.5 | 4.3 | 21.5 | 58.7 | 109.5 | 153.4 | 38.2 |
| 20.5 to 21.2 | 4.4 | 22.1 | 56.8 | 106.2 | 152.2 | 36.4 |
| 21.2 to 21.9 | 2.9 | 12.8 | 32.4 | 65.4 | 91.3 | 20.2 |
| 21.9 to 22.5 | 3.2 | 13.6 | 35.0 | 65.6 | 100.4 | 20.5 |
| 22.5 to 23.2 | 3.0 | 14.6 | 35.7 | 63.6 | 106.4 | 20.6 |
| 23.2 to 23.8 | 2.0 | 8.0 | 22.4 | 41.8 | 61.7 | 12.0 |
| 23.8 to 24.5 | 2.8 | 13.0 | 31.9 | 60.9 | 88.6 | 17.6 |
| 24.5 to 25.2 | 1.9 | 9.7 | 23.8 | 42.1 | 66.5 | 12.8 |
| 25.2 to 25.8 | 0.2 | 0.4 | 1.0 | 2.9 | 4.2 | 0.7 |

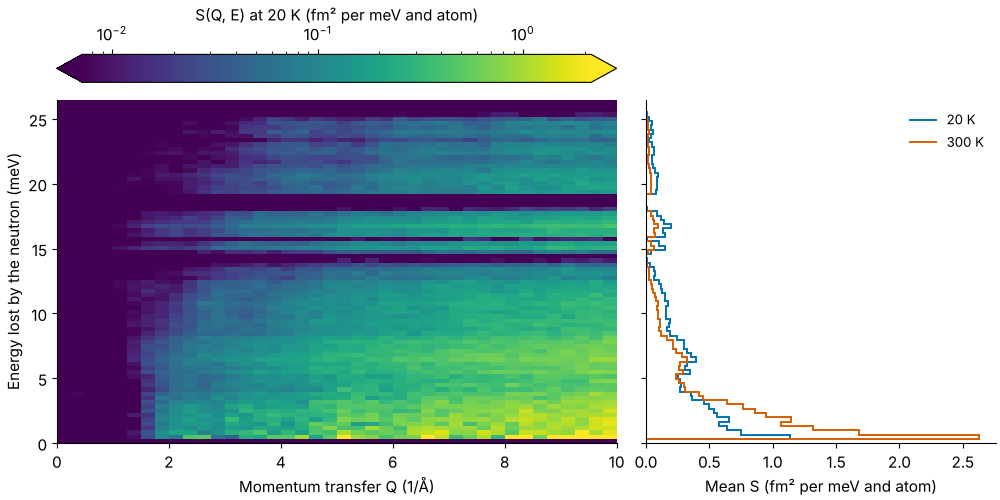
The coherent one-phonon scattering by a powder of S8 at 20 K (left, on a logarithmic scale), and its mean over Q from 2 to 10 1/Å at two temperatures (right). The speckle comes from sampling 100 vectors in each shell of Q.

These are the peaks of the mean spectrum at 20 K. A peak is a bin, 0.33 meV wide, that stands over three combined standard errors above the dip between it and any higher one. The search starts after the first bin that lies wholly above 0.1 THz, and at most the ten highest are listed. The spectrum is highest at 0.8 meV, with S = 0.7501 ±0.0817, but that bin doesn't pass this test, so the table omits it.

| Energy (meV) | THz | S (fm² per meV and atom) | Standard error of S over ten batches of directions |
| --- | --- | --- | --- |
| 5.5 | 1.32 | 0.3443 | ±0.0081 |
| 6.5 | 1.56 | 0.3977 | ±0.0049 |
| 9.4 | 2.28 | 0.1871 | ±0.0034 |
| 10.8 | 2.60 | 0.1730 | ±0.0025 |
| 15.1 | 3.64 | 0.1537 | ±0.0029 |
| 16.1 | 3.88 | 0.1477 | ±0.0022 |
| 16.7 | 4.04 | 0.1988 | ±0.0033 |
| 20.7 | 5.00 | 0.0943 | ±0.0026 |
| 22.4 | 5.41 | 0.0628 | ±0.0009 |
| 24.0 | 5.81 | 0.0555 | ±0.0016 |

### Limits

As a test, six supercells were drawn from the harmonic phonons' own distribution of displacements, with zero-point motion. This is the rms force that the harmonic constants miss in them, as a share of the whole, at the first of 100, 300 and 600 K where it passes 40%. A large share need not shift an element's mean frequency much.

| T (K) | All atoms of S8 | K | Br | Lu |
| --- | --- | --- | --- | --- |
| 300 | 32% | 52% | 31% | 26% |
| 600 | 56% | 79% | 54% | 39% |

The bars cover the sampling alone. Incoherent scattering, absorption, scattering by several phonons and the modes' widths are left out, as is which Q and E an instrument can reach. With the force constants interpolated between the supercell's own wave vectors, S8 has imaginary modes down to 0.21i THz, which are left out of any sum that meets them. At q = (3/8, 1/2, −1/4) in the conventional cell's reciprocal axes, interpolation gives 0.21i THz, and a supercell that holds that wave vector gives 0.38 THz. So that mode is an artefact of the interpolation. In S8 56% of the rms force at 600 K isn't harmonic, so its values at that temperature and above are rough. For K in S8 52% of the rms force isn't harmonic at 300 K, so that element's motion is rough from there. No separate long-range electric term is added to the phonons, so the splitting of longitudinal from transverse optical modes is missing at Γ and rough near it.

## Local structure and the atoms' vibrations of polymorph S8

The phonons here are calculated in the learned interatomic potential that was used for the structure search.

Total scattering and X-ray absorption fine structure see distances between atoms, blurred by vibration. Neighbours tend to move together, so the blur is less than their separate motions would give. For two atoms joined by the unit vector d, the mean square relative displacement is σ² = d·U₁·d + d·U₂·d − 2⟨(d·u₁)(d·u₂)⟩, where U is an atom's own mean square displacement and the last term is summed over all the phonons with their phases.

### Polymorph S8

The phonons are the learned potential's, from a supercell of 180 atoms and a mesh of 12×10×4 wave vectors. Distances are those of its static structure, with no thermal expansion.

#### Near contacts

Each row is a set of contacts that symmetry makes equal, in the first shell of its two elements. Two elements are listed if their shortest distance is within 1.25 times the larger of their nearest-neighbour distances. A shell ends at the widest gap in their distances that begins within 1.35 times the shortest. σ² is in Å². The last column is the share of the two atoms' separate motion at 300 K that their moving together removes.

| Pair | Length (Å) | In the primitive cell | σ² at 20 K | σ² at 100 K | σ² at 200 K | σ² at 300 K | σ² at 450 K | σ² at 600 K | Correlation |
| --- | --- | --- | --- | --- | --- | --- | --- | --- | --- |
| K–Br | 3.177 | 2 | 0.0052 | 0.0079 | 0.0137 | 0.0199 | 0.0294 | 0.0390 | 81% |
| K–Br | 3.234 | 2 | 0.0057 | 0.0090 | 0.0159 | 0.0232 | 0.0344 | 0.0457 | 79% |
| K–Br | 3.235 | 2 | 0.0064 | 0.0121 | 0.0219 | 0.0323 | 0.0480 | 0.0638 | 81% |
| K–Br | 3.236 | 2 | 0.0056 | 0.0091 | 0.0161 | 0.0236 | 0.0349 | 0.0464 | 82% |
| K–Br | 3.267 | 2 | 0.0059 | 0.0098 | 0.0174 | 0.0254 | 0.0377 | 0.0501 | 69% |
| K–Br | 3.268 | 2 | 0.0059 | 0.0097 | 0.0173 | 0.0253 | 0.0376 | 0.0499 | 68% |
| K–Br | 3.269 | 2 | 0.0058 | 0.0097 | 0.0172 | 0.0252 | 0.0374 | 0.0496 | 71% |
| K–Br | 3.292 | 2 | 0.0066 | 0.0120 | 0.0219 | 0.0322 | 0.0478 | 0.0635 | 72% |
| K–Br | 3.299 | 2 | 0.0058 | 0.0098 | 0.0175 | 0.0256 | 0.0380 | 0.0505 | 70% |
| K–Br | 3.319 | 2 | 0.0066 | 0.0120 | 0.0217 | 0.0320 | 0.0475 | 0.0631 | 74% |
| K–Br | 3.320 | 2 | 0.0067 | 0.0119 | 0.0216 | 0.0317 | 0.0471 | 0.0626 | 73% |
| K–Br | 3.321 | 2 | 0.0066 | 0.0120 | 0.0217 | 0.0320 | 0.0476 | 0.0632 | 68% |
| K–Br | 3.340 | 2 | 0.0075 | 0.0146 | 0.0270 | 0.0398 | 0.0593 | 0.0789 | 75% |
| K–Br | 3.376 | 2 | 0.0083 | 0.0176 | 0.0329 | 0.0488 | 0.0727 | 0.0968 | 77% |
| K–Br | 3.386 | 2 | 0.0079 | 0.0165 | 0.0307 | 0.0455 | 0.0678 | 0.0902 | 59% |
| K–Br | 3.468 | 2 | 0.0082 | 0.0188 | 0.0355 | 0.0526 | 0.0785 | 0.1044 | 44% |
| K–Br | 3.477 | 2 | 0.0085 | 0.0208 | 0.0395 | 0.0586 | 0.0875 | 0.1165 | 41% |
| Lu–Br | 2.646 | 2 | 0.0017 | 0.0020 | 0.0030 | 0.0042 | 0.0060 | 0.0079 | 94% |
| Lu–Br | 2.653 | 2 | 0.0017 | 0.0020 | 0.0031 | 0.0043 | 0.0062 | 0.0082 | 93% |
| Lu–Br | 2.659 | 2 | 0.0017 | 0.0021 | 0.0032 | 0.0045 | 0.0066 | 0.0087 | 94% |
| Lu–Br | 2.665 | 2 | 0.0017 | 0.0021 | 0.0032 | 0.0046 | 0.0066 | 0.0087 | 92% |
| Lu–Br | 2.670 | 2 | 0.0018 | 0.0022 | 0.0033 | 0.0047 | 0.0068 | 0.0090 | 92% |
| Lu–Br | 2.698 | 2 | 0.0018 | 0.0023 | 0.0036 | 0.0051 | 0.0075 | 0.0099 | 92% |
| Lu–Br | 2.706 | 2 | 0.0018 | 0.0023 | 0.0036 | 0.0051 | 0.0074 | 0.0098 | 90% |
| Lu–Br | 2.717 | 2 | 0.0019 | 0.0024 | 0.0038 | 0.0054 | 0.0078 | 0.0103 | 89% |
| Lu–Br | 2.733 | 2 | 0.0019 | 0.0024 | 0.0039 | 0.0055 | 0.0080 | 0.0106 | 88% |
| Lu–Br | 2.756 | 2 | 0.0020 | 0.0026 | 0.0042 | 0.0060 | 0.0089 | 0.0117 | 87% |
| Lu–Br | 2.769 | 2 | 0.0021 | 0.0027 | 0.0045 | 0.0064 | 0.0094 | 0.0124 | 87% |
| Lu–Br | 2.774 | 2 | 0.0021 | 0.0028 | 0.0046 | 0.0066 | 0.0097 | 0.0128 | 89% |
| Lu–Br | 2.779 | 2 | 0.0021 | 0.0028 | 0.0045 | 0.0065 | 0.0096 | 0.0127 | 89% |
| Lu–Br | 2.806 | 2 | 0.0022 | 0.0031 | 0.0052 | 0.0074 | 0.0109 | 0.0145 | 89% |
| Lu–Br | 2.810 | 2 | 0.0023 | 0.0032 | 0.0053 | 0.0077 | 0.0114 | 0.0151 | 88% |
| Lu–Br | 2.815 | 2 | 0.0022 | 0.0031 | 0.0052 | 0.0075 | 0.0110 | 0.0146 | 90% |
| Lu–Br | 2.820 | 2 | 0.0023 | 0.0032 | 0.0055 | 0.0079 | 0.0117 | 0.0155 | 89% |
| Lu–Br | 2.821 | 2 | 0.0022 | 0.0032 | 0.0053 | 0.0077 | 0.0113 | 0.0150 | 86% |

Where a shell is narrow, a measurement sees its thermal σ² and the static variance of its lengths added together. By kind, and split at any gap of over 0.2 Å, these are:

| Pair | Contacts in the primitive cell | Mean length (Å) | Static variance (Å²) | Thermal σ² at 20 K (Å²) | At 300 K | Range of lengths (Å) | Range of σ² at 300 K |
| --- | --- | --- | --- | --- | --- | --- | --- |
| K–Br | 34 | 3.311 | 0.0061 | 0.0067 | 0.0337 | 3.177 to 3.477 | 0.0199 to 0.0586 |
| Lu–Br | 36 | 2.739 | 0.0038 | 0.0020 | 0.0059 | 2.646 to 2.821 | 0.0042 to 0.0079 |

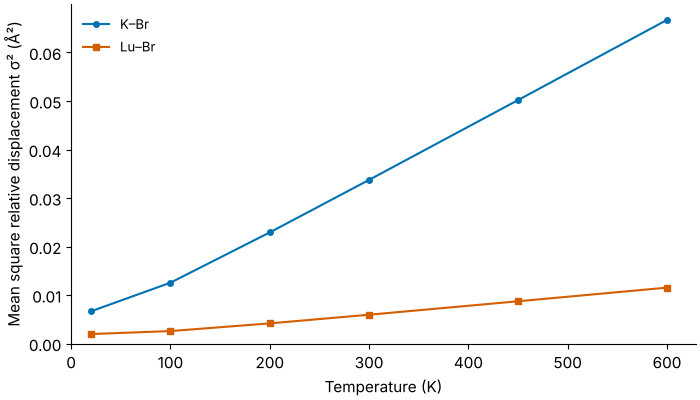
The mean σ² of each kind of near contact in S8. A stiff bond has a small value that rises slowly.

#### Pair distribution

Every pair within 13.5 Å adds a Gaussian of variance σ² at its distance. With ρᵢⱼ(r) the pairs of two elements per Å and per atom, each counted from both of its atoms, ρ the atoms per Å³ and w an element's weight, G(r) = Σ wᵢ·wⱼ·ρᵢⱼ(r)/(⟨w⟩²·r) − 4πr·ρ. Here ρ = 1/33.241. For X-rays w is taken as the atomic number, and for neutrons it is the natural element's scattering length in pymatgen's table. At 300 K, in 1/Å²:

| r (Å) | X-rays | neutrons |
| --- | --- | --- |
| 1.20 | −0.45 | −0.45 |
| 1.30 | −0.49 | −0.49 |
| 1.40 | −0.53 | −0.53 |
| 1.50 | −0.57 | −0.57 |
| 1.60 | −0.60 | −0.60 |
| 1.70 | −0.64 | −0.64 |
| 1.80 | −0.68 | −0.68 |
| 1.90 | −0.72 | −0.72 |
| 2.00 | −0.76 | −0.76 |
| 2.10 | −0.79 | −0.79 |
| 2.20 | −0.83 | −0.83 |
| 2.30 | −0.87 | −0.87 |
| 2.40 | −0.91 | −0.91 |
| 2.50 | −0.78 | −0.82 |
| 2.60 | 1.20 | 0.59 |
| 2.70 | 3.80 | 2.45 |
| 2.80 | 2.65 | 1.62 |
| 2.90 | 0.29 | −0.06 |
| 3.00 | −0.79 | −0.77 |
| 3.10 | −0.80 | −0.67 |
| 3.20 | −0.67 | −0.47 |
| 3.30 | −0.64 | −0.41 |
| 3.40 | −0.69 | −0.47 |
| 3.50 | −0.62 | −0.36 |
| 3.60 | −0.21 | 0.22 |
| 3.70 | 0.44 | 1.13 |
| 3.80 | 0.90 | 1.76 |
| 3.90 | 1.11 | 1.90 |
| 4.00 | 1.32 | 1.72 |
| 4.10 | 1.27 | 1.24 |
| 4.20 | 0.52 | 0.48 |
| 4.30 | −0.28 | −0.18 |
| 4.40 | −0.62 | −0.52 |
| 4.50 | −0.71 | −0.68 |
| 4.60 | −0.68 | −0.73 |
| 4.70 | −0.61 | −0.72 |
| 4.80 | −0.54 | −0.72 |
| 4.90 | −0.54 | −0.74 |
| 5.00 | −0.59 | −0.79 |
| 5.10 | −0.63 | −0.81 |
| 5.20 | −0.60 | −0.75 |
| 5.30 | −0.41 | −0.49 |
| 5.40 | −0.04 | 0.06 |
| 5.50 | 0.02 | 0.19 |
| 5.60 | −0.35 | −0.26 |
| 5.70 | −0.59 | −0.54 |
| 5.80 | −0.64 | −0.58 |
| 5.90 | −0.56 | −0.52 |
| 6.00 | −0.33 | −0.35 |
| 6.10 | 0.07 | −0.05 |
| 6.20 | 0.46 | 0.25 |
| 6.30 | 0.68 | 0.46 |
| 6.40 | 0.73 | 0.56 |
| 6.50 | 0.74 | 0.67 |
| 6.60 | 0.81 | 0.82 |
| 6.70 | 0.87 | 0.95 |
| 6.80 | 0.77 | 0.91 |
| 6.90 | 0.44 | 0.65 |
| 7.00 | −0.02 | 0.24 |
| 7.10 | −0.40 | −0.12 |
| 7.20 | −0.55 | −0.31 |
| 7.30 | −0.44 | −0.29 |
| 7.40 | −0.18 | −0.12 |
| 7.50 | 0.10 | 0.09 |
| 7.60 | 0.29 | 0.25 |
| 7.70 | 0.33 | 0.30 |
| 7.80 | 0.25 | 0.23 |
| 7.90 | 0.09 | 0.08 |
| 8.00 | −0.07 | −0.10 |

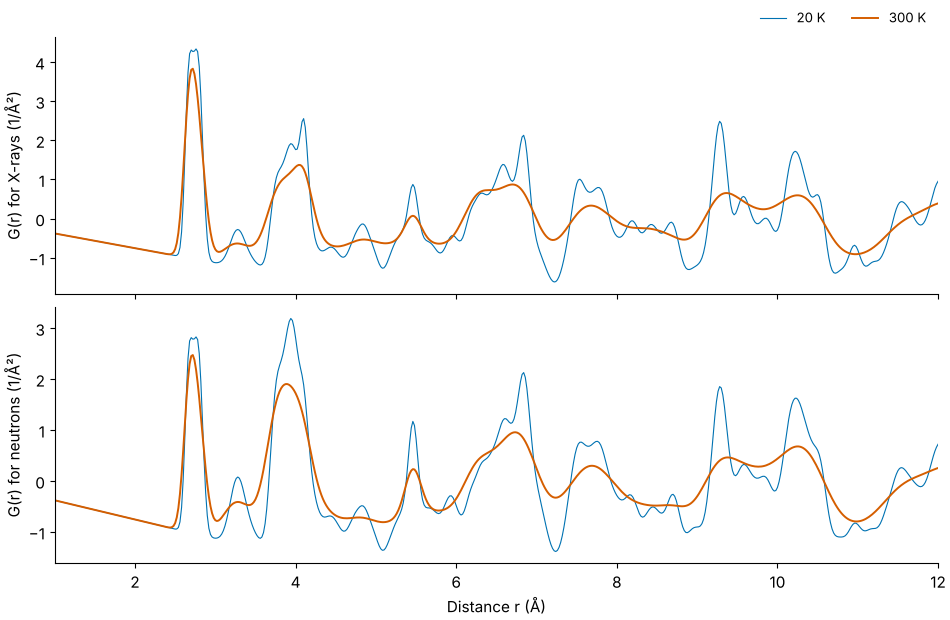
The reduced pair distribution function of S8 at 20 and 300 K, weighted for X-rays and for neutrons. The peaks' widths come from harmonic vibration alone, with no instrument's blur.

#### Kinetic energies and isotopes

An atom's kinetic energy K is half of its share of every mode's energy, and its mean force constant is its mass times its mean square angular frequency. K exceeds the classical 3kT/2 by an amount that, when hot, goes as the force constant over the mass, so among one element's sites the stiffest draws the heavy isotopes most. Modes too soft to count elsewhere are given their classical energy here. For a nominal isotope one unit heavier than the element's mean mass m, whether or not it has one, ln β = (K/kT − 3/2)/(m + 1), to first order in the mass. For the first site below at 300 K that is (39.652/25.852 − 1.5)/(39.10 + 1) = 0.84×10⁻³. Between two phases at equilibrium the difference of their 1000 ln β is the vibrational part of the fractionation, per thousand. In the heaviest elements the nucleus's size matters more.

| Element | Atoms | Nearest neighbour (Å) | K at 20 K (meV) | K at 300 K | K at 600 K | Force constant (N/m) | 1000 ln β at 300 K | At 600 K |
| --- | --- | --- | --- | --- | --- | --- | --- | --- |
| K | 2 | 3.177 | 9.595 | 39.652 | 77.995 | 27 | 0.84 | 0.21 |
| K | 2 | 3.268 | 8.793 | 39.503 | 77.920 | 23 | 0.70 | 0.18 |
| K | 2 | 3.267 | 8.811 | 39.499 | 77.918 | 22 | 0.70 | 0.17 |
| Br | 2 | 2.659 | 8.975 | 39.669 | 78.005 | 57 | 0.43 | 0.11 |
| Br | 2 | 2.646 | 9.582 | 39.765 | 78.053 | 63 | 0.47 | 0.12 |
| Br | 2 | 2.706 | 10.250 | 39.855 | 78.098 | 69 | 0.51 | 0.13 |
| Br | 2 | 2.769 | 10.250 | 39.808 | 78.074 | 66 | 0.49 | 0.12 |
| Br | 2 | 2.698 | 8.564 | 39.577 | 77.958 | 51 | 0.38 | 0.10 |
| Br | 2 | 2.717 | 10.284 | 39.854 | 78.098 | 69 | 0.51 | 0.13 |
| Br | 2 | 2.665 | 8.685 | 39.613 | 77.976 | 53 | 0.40 | 0.10 |
| Br | 2 | 2.779 | 10.371 | 39.822 | 78.081 | 67 | 0.50 | 0.13 |
| Br | 2 | 2.670 | 8.676 | 39.608 | 77.974 | 53 | 0.40 | 0.10 |
| Br | 2 | 2.756 | 10.192 | 39.807 | 78.073 | 66 | 0.49 | 0.12 |
| Br | 2 | 2.653 | 9.021 | 39.671 | 78.006 | 57 | 0.43 | 0.11 |
| Br | 2 | 2.733 | 10.124 | 39.822 | 78.082 | 67 | 0.50 | 0.13 |
| Lu | 2 | 2.646 | 10.060 | 39.909 | 78.126 | 159 | 0.25 | 0.06 |
| Lu | 2 | 2.659 | 9.944 | 39.881 | 78.112 | 155 | 0.24 | 0.06 |
| Lu | 2 | 2.653 | 10.006 | 39.895 | 78.119 | 157 | 0.25 | 0.06 |

### Limits

As a test, six supercells were drawn from the harmonic phonons' own distribution of displacements, with zero-point motion. This is the rms force that the harmonic constants miss in them, as a share of the whole, at the first of 100, 300 and 600 K where it passes 40%. A large share need not shift an element's mean frequency much.

| T (K) | All atoms of S8 | K | Br | Lu |
| --- | --- | --- | --- | --- |
| 300 | 32% | 52% | 31% | 26% |
| 600 | 56% | 79% | 54% | 39% |

The motion is harmonic, so the peaks are symmetric. These values have no error bar of their own. With the force constants interpolated between the supercell's own wave vectors, S8 has imaginary modes down to 0.21i THz, which are left out of any sum that meets them. At q = (3/8, 1/2, −1/4) in the conventional cell's reciprocal axes, interpolation gives 0.21i THz, and a supercell that holds that wave vector gives 0.38 THz. So that mode is an artefact of the interpolation. In S8 56% of the rms force at 600 K isn't harmonic, so its values at that temperature and above are rough. For K in S8 52% of the rms force isn't harmonic at 300 K, so that element's motion is rough from there. No separate long-range electric term is added to the phonons, so the splitting of longitudinal from transverse optical modes is missing at Γ and rough near it.
